# Simulated properties of Sr2HSN, polymorph S7

The nominal charges in Sr2HSN are Sr +2, H +1, S -2 and N -3. A structure search gave the polymorphs and their orderings their names. “The learned potential” is the interatomic potential of that search. These logs supplement a report on the compound, whose other calculations supply the inputs that aren't derived here.

S7, an ordered state, as relaxed in r²SCAN+rVV10 with no U, in fractional coordinates:
Pm; a 6.018, b 4.023, c 23.995, α 90.0, β 92.1, γ 90.0
Sr 1a 0.009 0.000 0.958
Sr 1b 0.474 0.500 0.712
Sr 1a 0.089 0.000 0.806
Sr 1b 0.598 0.500 0.864
Sr 1a 0.962 0.000 0.625
Sr 1b 0.563 0.500 0.378
Sr 1a 0.979 0.000 0.471
Sr 1b 0.546 0.500 0.532
Sr 1a 0.055 0.000 0.290
Sr 1b 0.521 0.500 0.045
Sr 1a 0.136 0.000 0.139
Sr 1b 0.644 0.500 0.197
H 1a 0.644 0.000 0.773
H 1b 0.162 0.500 0.897
H 1a 0.414 0.000 0.439
H 1b 0.111 0.500 0.564
H 1a 0.691 0.000 0.106
H 1b 0.209 0.500 0.229
S 1b 0.971 0.500 0.718
S 1a 0.505 0.000 0.953
S 1b 0.067 0.500 0.383
S 1a 0.457 0.000 0.620
S 1b 0.019 0.500 0.050
S 1a 0.552 0.000 0.285
N 1a 0.489 0.000 0.791
N 1b 0.002 0.500 0.879
N 1a 0.573 0.000 0.456
N 1b 0.951 0.500 0.547
N 1a 0.536 0.000 0.124
N 1b 0.049 0.500 0.212
Sr has 5 or 6 S/N at 2.45–3.03 Å; H has 1 N at 1.03–1.04 Å.
By those neighbours, the Sr polyhedra share corners and edges with one another and form a three-dimensional network; no two H share an anion. All the bonds between cations and anions together form a three-dimensional network.

A calculation below may use another cell or other axes, or relax the structure again.

## Thermal expansion and heat capacity of polymorph S7

The phonons here are calculated in the learned interatomic potential that was used for the structure search.

A harmonic crystal doesn't expand. A real one does because its frequencies change with strain, so that straining it can lower the phonons' free energy at the cost of some elastic energy. Two routes are taken. The first expands to first order about the static structure, which gives every direction. The second finds the least of the free energy over several volumes, which also gives the bulk modulus against temperature, but it keeps the static shape of the cell at each volume. Neither includes the change of frequency that the phonons' own amplitudes bring.

### Polymorph S7

The structure (Pm, 30 atoms) was taken from DFT and relaxed again in the learned potential, since phonons need a structure at rest in the forces that are used. Its volume went from 19.350 to 19.143 Å³ per atom, a change of −1.1%, and the furthest that an atom moved within the cell was 0.043 Å. The conventional cell is then a = 5.970, b = 4.009 and c = 24.010 Å, with α = 90.0°, β = 91.9° and γ = 90.0°.

The force constants come from moving each of the 30 atoms of the primitive cell by ±0.02 Å along three axes, in a supercell of 420 atoms whose shortest repeat is 18.4 Å. On a mesh of 18×12×2 wave vectors, which avoids Γ, the frequencies reach 98.86 THz and average 13.53 THz. The lowest is 0.34 THz, so none is imaginary.

The mesh's modes are spread as follows, per atom of the crystal. Each mode is divided among the elements by their shares of its kinetic energy.

| Frequency (THz) | All | H | N | S | Sr |
| --- | --- | --- | --- | --- | --- |
| 0.00 to 3.30 | 0.5485 | 0.0029 | 0.0177 | 0.0438 | 0.4841 |
| 3.30 to 6.59 | 0.9579 | 0.0030 | 0.0249 | 0.2787 | 0.6513 |
| 6.59 to 9.89 | 0.6923 | 0.0180 | 0.3603 | 0.2669 | 0.0471 |
| 9.89 to 13.18 | 0.2014 | 0.0161 | 0.1616 | 0.0098 | 0.0139 |
| 13.18 to 16.48 | 0.0111 | 0.0106 | 0.0004 | 0.0000 | 0.0001 |
| 16.48 to 19.77 | 0.3889 | 0.3625 | 0.0220 | 0.0009 | 0.0035 |
| 95.57 to 98.87 | 0.2000 | 0.1870 | 0.0130 | 0.0000 | 0.0000 |

#### Heat capacity and entropy

With x = hν/kT, a mode adds k·x²eˣ/(eˣ − 1)² to the heat capacity, k[x/(eˣ − 1) − ln(1 − e⁻ˣ)] to the entropy, and hν/2 + kT ln(1 − e⁻ˣ) to the free energy. These are averaged over the mesh, and given per atom. The mean square frequency is 721.18 THz², which corresponds to a Debye temperature of (h/k)·√(5⟨ν²⟩/3) = 1664 K.

| T (K) | Free energy (meV) | Energy (meV) | Entropy (k) | Cv (k) | Cv (J/(g K)) |
| --- | --- | --- | --- | --- | --- |
| 0 | 83.91 | 83.91 | 0.0000 | 0.0000 | 0.0000 |
| 30 | 83.86 | 84.05 | 0.0746 | 0.2176 | 0.0407 |
| 40 | 83.76 | 84.32 | 0.1625 | 0.4050 | 0.0757 |
| 50 | 83.57 | 84.75 | 0.2737 | 0.5991 | 0.1120 |
| 75 | 82.64 | 86.54 | 0.6030 | 1.0403 | 0.1945 |
| 100 | 80.96 | 89.17 | 0.9519 | 1.3857 | 0.2591 |
| 125 | 78.55 | 92.44 | 1.2904 | 1.6460 | 0.3078 |
| 150 | 75.42 | 96.21 | 1.6088 | 1.8445 | 0.3449 |
| 200 | 67.22 | 104.81 | 2.1806 | 2.1223 | 0.3969 |
| 250 | 56.74 | 114.36 | 2.6748 | 2.3018 | 0.4304 |
| 300 | 44.27 | 124.56 | 3.1058 | 2.4223 | 0.4530 |
| 350 | 30.05 | 135.18 | 3.4859 | 2.5060 | 0.4686 |
| 400 | 14.29 | 146.12 | 3.8246 | 2.5659 | 0.4798 |
| 450 | −2.86 | 157.27 | 4.1295 | 2.6101 | 0.4881 |
| 500 | −21.26 | 168.60 | 4.4063 | 2.6438 | 0.4944 |
| 600 | −61.38 | 191.60 | 4.8929 | 2.6921 | 0.5034 |
| 700 | −105.39 | 214.95 | 5.3106 | 2.7265 | 0.5098 |
| 800 | −152.76 | 238.57 | 5.6765 | 2.7539 | 0.5150 |
| 900 | −203.11 | 262.40 | 6.0023 | 2.7773 | 0.5193 |
| 1000 | −256.12 | 286.43 | 6.2960 | 2.7980 | 0.5232 |

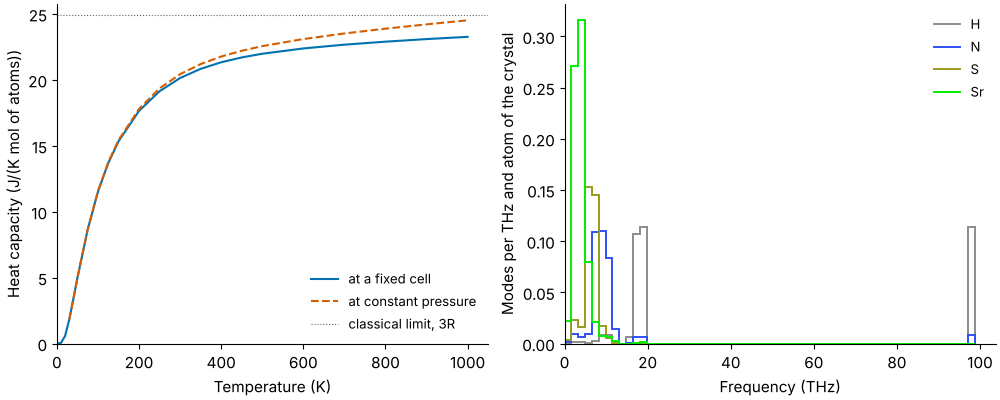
The lattice's heat capacity in S7 (left), and the density of the phonons from which it comes, divided among the elements by their shares of each mode's kinetic energy (right).

#### Stiffness

The cell was strained by ±0.6% in each of the six Voigt directions, with shears as engineering strains, and its atoms were relaxed each time. x, y and z are the Cartesian axes in which the conventional cell's unit vectors are a = (−1.000, 0.000, 0.000), b = (0.000, 1.000, 0.000), c = (0.033, 0.000, −0.999). Stresses are in GPa, and positive in tension.

| Strain | xx | yy | zz | yz | xz | xy | Energy (meV/atom) | Largest shift (Å) |
| --- | --- | --- | --- | --- | --- | --- | --- | --- |
| +xx | 0.534 | 0.155 | 0.140 | 0.000 | −0.003 | 0.000 | 0.194 | 0.018 |
| −xx | −0.572 | −0.162 | −0.142 | 0.000 | 0.003 | 0.000 | 0.203 | 0.018 |
| +yy | 0.157 | 0.686 | 0.230 | 0.000 | −0.004 | 0.000 | 0.248 | 0.008 |
| −yy | −0.160 | −0.709 | −0.244 | 0.000 | 0.004 | 0.000 | 0.254 | 0.008 |
| +zz | 0.139 | 0.231 | 0.648 | 0.000 | −0.031 | 0.000 | 0.234 | 0.013 |
| −zz | −0.143 | −0.244 | −0.660 | 0.000 | 0.034 | 0.000 | 0.237 | 0.015 |
| +yz | −0.002 | −0.006 | −0.005 | 0.310 | 0.000 | −0.002 | 0.112 | 0.004 |
| −yz | −0.002 | −0.006 | −0.005 | −0.310 | 0.000 | 0.002 | 0.112 | 0.004 |
| +xz | −0.005 | −0.005 | −0.031 | 0.000 | 0.164 | 0.000 | 0.060 | 0.009 |
| −xz | 0.002 | 0.004 | 0.034 | 0.000 | −0.163 | 0.000 | 0.059 | 0.009 |
| +xy | 0.000 | 0.001 | −0.002 | −0.002 | 0.000 | 0.124 | 0.046 | 0.022 |
| −xy | 0.000 | 0.001 | −0.002 | 0.002 | 0.000 | −0.124 | 0.046 | 0.022 |

Each column of the stiffness is the difference between two such stresses over 0.012. So C₁₁ = (0.534 − (−0.572))/0.012 = 92.1 GPa. Making the matrix symmetric and giving it the relaxed structure's symmetry changes no entry by more than 0.1 GPa.

| C (GPa) | xx | yy | zz | yz | xz | xy |
| --- | --- | --- | --- | --- | --- | --- |
| xx | 92.1 | 26.5 | 23.5 | 0.0 | −0.6 | 0.0 |
| yy | 26.5 | 116.2 | 39.5 | 0.0 | −0.7 | 0.0 |
| zz | 23.5 | 39.5 | 109.0 | 0.0 | −5.4 | 0.0 |
| yz | 0.0 | 0.0 | 0.0 | 51.7 | 0.0 | −0.4 |
| xz | −0.6 | −0.7 | −5.4 | 0.0 | 27.2 | 0.0 |
| xy | 0.0 | 0.0 | 0.0 | −0.4 | 0.0 | 20.7 |

Its least eigenvalue is 20.7 GPa, so it resists every strain. Its inverse is the compliance S, and one over the sum of S's upper left nine entries is the static bulk modulus under even pressure, 53.8 GPa.

#### Grüneisen parameters

The force constants were calculated again in each of the twelve strained cells. A mode with eigenvector e and angular frequency ω then has γᵢ = −⟨e|∂D/∂εᵢ|e⟩/(2ω²) = −∂ln ω/∂εᵢ, where D is the dynamical matrix, and its volume parameter is the mean of γ along x, y and z. The optical modes at Γ are these. Each tensor is given the relaxed structure's symmetry, since a supercell can have less. Modes within 0.005 THz share their mean. No separate long-range electric term is added to the phonons, so the splitting of longitudinal from transverse optical modes is missing at Γ and rough near it.

| Mode | THz | Mostly | γ xx | γ yy | γ zz | γ volume |
| --- | --- | --- | --- | --- | --- | --- |
| 4 | 1.06 | Sr 79% | 2.12 | 0.38 | −2.38 | 0.04 |
| 5 | 1.13 | Sr 80% | 1.40 | 0.20 | −1.68 | −0.03 |
| 6 | 1.44 | Sr 83% | 0.86 | 3.48 | 3.29 | 2.54 |
| 7 | 1.47 | Sr 83% | 0.67 | 3.32 | 3.26 | 2.42 |
| 8 | 1.95 | Sr 82% | 1.40 | 0.57 | −0.97 | 0.34 |
| 9 | 2.05 | Sr 83% | 1.51 | 0.36 | −1.05 | 0.27 |
| 10 | 2.22 | Sr 82% | 0.23 | 1.18 | 1.28 | 0.89 |
| 11 | 2.34 | Sr 83% | 0.44 | 0.95 | 1.03 | 0.81 |
| 12 | 2.49 | Sr 85% | 1.14 | 0.58 | −1.05 | 0.22 |
| 13 | 2.56 | Sr 88% | −0.25 | 1.61 | 2.87 | 1.41 |
| 14 | 2.57 | Sr 93% | −0.25 | 1.61 | 2.87 | 1.41 |
| 15 | 2.59 | Sr 92% | 0.18 | 2.53 | 3.05 | 1.92 |
| 16 | 2.68 | Sr 89% | −1.05 | 0.89 | 2.63 | 0.83 |
| 17 | 2.69 | Sr 89% | −0.90 | 1.12 | 2.60 | 0.94 |
| 18 | 3.06 | Sr 99% | −0.15 | 3.05 | 3.35 | 2.08 |
| 19 | 3.07 | Sr 87% | 1.26 | 0.42 | −0.15 | 0.51 |
| 20 | 3.17 | Sr 87% | 1.09 | 0.60 | −0.24 | 0.48 |
| 21 | 3.39 | Sr 96% | 1.24 | 1.49 | 2.38 | 1.70 |
| 22 | 3.42 | Sr 95% | 0.79 | 0.73 | 2.28 | 1.27 |
| 23 | 3.44 | Sr 89% | 0.30 | 0.50 | −0.43 | 0.12 |
| 24 | 3.54 | Sr 94% | 0.45 | 0.97 | 2.17 | 1.19 |
| 25 | 3.56 | Sr 90% | 0.05 | 1.04 | −0.10 | 0.33 |
| 26 | 3.92 | Sr 90% | 0.20 | 1.01 | 0.99 | 0.73 |
| 27 | 4.01 | Sr 88% | 0.15 | 1.53 | 2.08 | 1.25 |
| 28 | 4.06 | Sr 91% | 0.52 | 0.96 | 1.09 | 0.86 |
| 29 | 4.18 | Sr 91% | 0.36 | 1.01 | 1.03 | 0.80 |
| 30 | 4.30 | Sr 94% | 0.14 | 1.21 | 0.96 | 0.77 |
| 31 | 4.41 | Sr 96% | −0.16 | 1.47 | 0.76 | 0.69 |
| 32 | 4.49 | Sr 97% | 0.17 | 1.25 | 0.86 | 0.76 |
| 33 | 4.87 | Sr 96% | 0.18 | 1.60 | 1.61 | 1.13 |
| 34 | 4.95 | Sr 95% | 0.03 | 1.56 | 1.86 | 1.15 |
| 35 | 5.14 | Sr 98% | −0.15 | 1.52 | 1.58 | 0.98 |
| 36 | 5.16 | Sr 92% | −0.15 | 1.58 | 1.99 | 1.14 |
| 37 | 5.70 | S 83% | −0.44 | 2.03 | 3.22 | 1.60 |
| 38 | 5.71 | S 82% | −0.45 | 1.98 | 3.19 | 1.57 |
| 39 | 5.71 | S 83% | −0.45 | 1.98 | 3.19 | 1.57 |
| 40 | 5.90 | S 86% | 0.01 | 1.72 | 2.91 | 1.55 |
| 41 | 5.92 | S 86% | −0.11 | 1.76 | 3.00 | 1.55 |
| 42 | 5.94 | S 85% | −0.11 | 1.70 | 2.98 | 1.52 |
| 43 | 5.97 | S 67% | 2.26 | 1.91 | 1.51 | 1.89 |
| 44 | 6.04 | S 69% | 4.49 | 0.88 | 0.32 | 1.90 |
| 45 | 6.10 | S 74% | 5.82 | 0.10 | −0.27 | 1.88 |
| 46 | 6.31 | S 72% | 4.70 | 0.57 | 0.31 | 1.86 |
| 47 | 6.37 | S 75% | 3.68 | 1.05 | 0.53 | 1.75 |
| 48 | 6.67 | S 79% | 4.93 | 0.21 | −0.08 | 1.68 |
| 49 | 6.78 | S 78% | 4.41 | 0.71 | 0.39 | 1.84 |
| 50 | 6.81 | S 75% | 2.63 | 1.68 | 1.23 | 1.84 |
| 51 | 7.11 | S 77% | 0.84 | 2.14 | 1.84 | 1.61 |
| 52 | 7.20 | S 79% | 1.49 | 1.77 | 1.57 | 1.61 |
| 53 | 7.40 | N 92% | 1.38 | 3.46 | 3.48 | 2.77 |
| 54 | 7.41 | N 92% | 1.35 | 3.46 | 3.45 | 2.75 |
| 55 | 7.49 | N 90% | 1.35 | 3.54 | 3.46 | 2.78 |
| 56 | 7.50 | N 90% | 1.32 | 3.48 | 3.52 | 2.77 |
| 57 | 7.52 | N 95% | 0.80 | 3.46 | 3.48 | 2.58 |
| 58 | 7.56 | N 90% | 1.03 | 3.43 | 3.51 | 2.66 |
| 59 | 8.09 | S 51% | −0.26 | 2.02 | 1.40 | 1.05 |
| 60 | 8.17 | S 52% | −0.10 | 1.97 | 1.45 | 1.11 |
| 61 | 8.74 | N 70% | −0.90 | 1.56 | 1.03 | 0.56 |
| 62 | 8.89 | N 59% | −0.95 | 1.35 | 1.15 | 0.52 |
| 63 | 8.96 | N 77% | −2.79 | 0.02 | 0.29 | −0.82 |
| 64 | 9.29 | N 66% | −0.05 | 1.41 | 1.15 | 0.84 |
| 65 | 9.60 | N 72% | 0.50 | 1.97 | 1.50 | 1.32 |
| 66 | 9.65 | N 66% | 0.39 | 1.71 | 1.67 | 1.25 |
| 67 | 9.78 | N 64% | 0.41 | 1.88 | 1.71 | 1.33 |
| 68 | 10.67 | N 84% | −0.54 | 0.65 | 0.41 | 0.17 |
| 69 | 10.70 | N 90% | −1.12 | 0.84 | 0.26 | 0.00 |
| 70 | 10.71 | N 90% | −1.06 | 0.81 | 0.31 | 0.02 |
| 71 | 11.49 | N 79% | 0.73 | 1.75 | 1.21 | 1.23 |
| 72 | 11.56 | N 78% | 0.86 | 1.84 | 1.09 | 1.26 |
| 73 | 16.09 | H 97% | 0.33 | −0.64 | 2.76 | 0.81 |
| 74 | 16.74 | H 97% | 0.42 | −0.60 | 2.49 | 0.77 |
| 75 | 16.85 | H 96% | −0.34 | −0.33 | 3.10 | 0.81 |
| 76 | 16.86 | H 96% | −0.31 | −0.31 | 3.11 | 0.83 |
| 77 | 17.46 | H 96% | −0.34 | −0.29 | 2.93 | 0.77 |
| 78 | 17.48 | H 96% | −0.36 | −0.27 | 2.87 | 0.75 |
| 79 | 18.95 | H 89% | 2.21 | 1.10 | 0.68 | 1.33 |
| 80 | 18.97 | H 89% | 2.51 | 1.05 | 0.63 | 1.40 |
| 81 | 19.09 | H 90% | 2.53 | 1.08 | 0.83 | 1.48 |
| 82 | 19.36 | H 93% | 2.05 | 1.10 | 0.61 | 1.25 |
| 83 | 19.38 | H 93% | 2.06 | 0.99 | 0.63 | 1.23 |
| 84 | 19.60 | H 91% | 2.43 | 1.19 | 0.50 | 1.37 |
| 85 | 98.20 | H 93% | 0.24 | −0.03 | −0.04 | 0.06 |
| 86 | 98.21 | H 93% | 0.24 | −0.03 | −0.04 | 0.06 |
| 87 | 98.23 | H 93% | 0.24 | −0.03 | −0.04 | 0.06 |
| 88 | 98.23 | H 93% | 0.24 | −0.03 | −0.04 | 0.06 |
| 89 | 98.76 | H 93% | 0.19 | −0.01 | −0.06 | 0.04 |
| 90 | 98.79 | H 94% | 0.19 | −0.01 | −0.06 | 0.04 |

Over the whole mesh, with the branches numbered by frequency at each wave vector:

| Branch | Range (THz) | Mean γ | Its standard deviation | Heat capacity at 300 K (k) | Mostly |
| --- | --- | --- | --- | --- | --- |
| 1 | 0.34 to 2.59 | 0.78 | 0.76 | 0.993 | Sr 84% |
| 2 | 0.45 to 2.62 | 0.45 | 0.51 | 0.992 | Sr 84% |
| 3 | 0.70 to 2.67 | 0.50 | 0.57 | 0.991 | Sr 84% |
| 4 | 0.85 to 2.72 | 0.72 | 0.53 | 0.990 | Sr 86% |
| 5 | 1.10 to 2.80 | 0.70 | 0.46 | 0.989 | Sr 86% |
| 6 | 1.35 to 2.87 | 0.75 | 0.39 | 0.988 | Sr 87% |
| 7 | 1.70 to 2.98 | 0.97 | 0.43 | 0.987 | Sr 88% |
| 8 | 1.74 to 3.01 | 0.96 | 0.42 | 0.986 | Sr 88% |
| 9 | 1.89 to 3.05 | 0.94 | 0.37 | 0.985 | Sr 88% |
| 10 | 2.28 to 3.07 | 0.94 | 0.32 | 0.984 | Sr 89% |
| 11 | 2.32 to 3.11 | 1.08 | 0.31 | 0.983 | Sr 90% |
| 12 | 2.48 to 3.16 | 1.00 | 0.34 | 0.982 | Sr 90% |
| 13 | 2.56 to 3.46 | 1.07 | 0.27 | 0.981 | Sr 91% |
| 14 | 2.65 to 3.49 | 1.10 | 0.27 | 0.980 | Sr 91% |
| 15 | 2.71 to 3.53 | 1.12 | 0.29 | 0.979 | Sr 92% |
| 16 | 2.75 to 3.57 | 1.18 | 0.20 | 0.978 | Sr 93% |
| 17 | 2.78 to 3.65 | 1.22 | 0.24 | 0.977 | Sr 93% |
| 18 | 2.95 to 3.67 | 1.18 | 0.22 | 0.976 | Sr 94% |
| 19 | 3.03 to 3.74 | 1.32 | 0.27 | 0.976 | Sr 95% |
| 20 | 3.11 to 3.82 | 1.16 | 0.25 | 0.975 | Sr 94% |
| 21 | 3.23 to 3.92 | 1.17 | 0.22 | 0.973 | Sr 94% |
| 22 | 3.29 to 3.93 | 1.20 | 0.20 | 0.972 | Sr 94% |
| 23 | 3.36 to 3.99 | 1.10 | 0.21 | 0.971 | Sr 94% |
| 24 | 3.47 to 4.11 | 1.15 | 0.15 | 0.970 | Sr 94% |
| 25 | 3.53 to 4.41 | 1.20 | 0.22 | 0.967 | Sr 92% |
| 26 | 3.60 to 4.46 | 1.22 | 0.19 | 0.966 | Sr 92% |
| 27 | 3.72 to 4.48 | 1.21 | 0.21 | 0.964 | Sr 92% |
| 28 | 3.96 to 4.57 | 1.27 | 0.20 | 0.962 | Sr 92% |
| 29 | 4.12 to 4.67 | 1.17 | 0.28 | 0.960 | Sr 92% |
| 30 | 4.23 to 4.74 | 1.18 | 0.24 | 0.958 | Sr 93% |
| 31 | 4.28 to 5.08 | 1.17 | 0.25 | 0.955 | Sr 91% |
| 32 | 4.46 to 5.11 | 1.25 | 0.20 | 0.953 | Sr 92% |
| 33 | 4.60 to 5.34 | 1.17 | 0.14 | 0.951 | Sr 91% |
| 34 | 4.72 to 5.37 | 1.18 | 0.11 | 0.948 | Sr 92% |
| 35 | 4.78 to 5.52 | 1.15 | 0.13 | 0.946 | Sr 91% |
| 36 | 4.90 to 5.66 | 1.19 | 0.08 | 0.944 | Sr 93% |
| 37 | 5.72 to 5.98 | 1.78 | 0.11 | 0.930 | S 80% |
| 38 | 5.74 to 6.06 | 1.74 | 0.10 | 0.928 | S 81% |
| 39 | 5.75 to 6.11 | 1.74 | 0.10 | 0.928 | S 82% |
| 40 | 5.86 to 6.14 | 1.73 | 0.10 | 0.927 | S 82% |
| 41 | 5.90 to 6.23 | 1.71 | 0.10 | 0.926 | S 82% |
| 42 | 5.92 to 6.25 | 1.67 | 0.10 | 0.924 | S 83% |
| 43 | 5.96 to 6.71 | 1.69 | 0.07 | 0.917 | S 81% |
| 44 | 6.06 to 6.73 | 1.68 | 0.09 | 0.916 | S 81% |
| 45 | 6.09 to 6.74 | 1.66 | 0.09 | 0.915 | S 82% |
| 46 | 6.13 to 6.78 | 1.64 | 0.09 | 0.914 | S 82% |
| 47 | 6.17 to 6.80 | 1.62 | 0.08 | 0.913 | S 82% |
| 48 | 6.42 to 6.82 | 1.65 | 0.08 | 0.910 | S 81% |
| 49 | 6.62 to 7.04 | 1.63 | 0.15 | 0.907 | S 78% |
| 50 | 6.79 to 7.05 | 1.63 | 0.15 | 0.904 | S 76% |
| 51 | 6.86 to 7.11 | 1.59 | 0.15 | 0.902 | S 76% |
| 52 | 6.92 to 7.31 | 1.59 | 0.17 | 0.900 | S 74% |
| 53 | 6.97 to 7.45 | 1.65 | 0.34 | 0.898 | S 69% |
| 54 | 7.06 to 7.49 | 1.70 | 0.40 | 0.896 | S 66% |
| 55 | 7.45 to 8.11 | 1.64 | 0.65 | 0.880 | N 89% |
| 56 | 7.49 to 8.22 | 1.83 | 0.51 | 0.878 | N 88% |
| 57 | 7.51 to 8.33 | 1.77 | 0.51 | 0.876 | N 87% |
| 58 | 7.53 to 8.48 | 1.67 | 0.43 | 0.873 | N 85% |
| 59 | 7.61 to 8.55 | 1.57 | 0.34 | 0.871 | N 82% |
| 60 | 7.66 to 8.74 | 1.36 | 0.35 | 0.867 | N 79% |
| 61 | 8.47 to 9.12 | 1.05 | 0.38 | 0.849 | N 76% |
| 62 | 8.79 to 9.26 | 1.23 | 0.33 | 0.843 | N 76% |
| 63 | 8.93 to 9.35 | 1.22 | 0.32 | 0.840 | N 75% |
| 64 | 9.08 to 9.62 | 1.19 | 0.27 | 0.835 | N 76% |
| 65 | 9.11 to 10.14 | 1.22 | 0.18 | 0.831 | N 76% |
| 66 | 9.14 to 10.60 | 1.10 | 0.26 | 0.826 | N 76% |
| 67 | 9.74 to 11.44 | 0.41 | 0.33 | 0.794 | N 82% |
| 68 | 9.76 to 12.06 | 0.53 | 0.27 | 0.787 | N 82% |
| 69 | 9.82 to 12.10 | 0.46 | 0.29 | 0.785 | N 82% |
| 70 | 9.84 to 12.16 | 0.55 | 0.32 | 0.782 | N 81% |
| 71 | 10.03 to 12.26 | 0.62 | 0.31 | 0.777 | N 79% |
| 72 | 10.25 to 12.67 | 0.53 | 0.46 | 0.768 | N 78% |
| 73 | 16.11 to 17.32 | 0.81 | 0.02 | 0.568 | H 93% |
| 74 | 16.57 to 17.36 | 0.82 | 0.03 | 0.556 | H 94% |
| 75 | 16.86 to 17.98 | 0.81 | 0.02 | 0.542 | H 93% |
| 76 | 16.88 to 17.99 | 0.82 | 0.03 | 0.541 | H 93% |
| 77 | 17.15 to 18.02 | 0.81 | 0.04 | 0.534 | H 93% |
| 78 | 17.16 to 18.04 | 0.81 | 0.04 | 0.532 | H 93% |
| 79 | 18.55 to 19.05 | 1.38 | 0.06 | 0.495 | H 93% |
| 80 | 18.56 to 19.07 | 1.32 | 0.05 | 0.494 | H 93% |
| 81 | 18.57 to 19.10 | 1.36 | 0.09 | 0.493 | H 93% |
| 82 | 18.58 to 19.34 | 1.29 | 0.04 | 0.490 | H 94% |
| 83 | 18.59 to 19.38 | 1.29 | 0.04 | 0.489 | H 95% |
| 84 | 18.62 to 19.58 | 1.43 | 0.06 | 0.485 | H 93% |
| 85 | 98.20 to 98.26 | 0.06 | 0.00 | 0.000 | H 93% |
| 86 | 98.20 to 98.26 | 0.06 | 0.00 | 0.000 | H 93% |
| 87 | 98.21 to 98.27 | 0.06 | 0.00 | 0.000 | H 93% |
| 88 | 98.22 to 98.27 | 0.06 | 0.00 | 0.000 | H 93% |
| 89 | 98.75 to 98.80 | 0.04 | 0.00 | 0.000 | H 93% |
| 90 | 98.77 to 98.86 | 0.04 | 0.00 | 0.000 | H 93% |

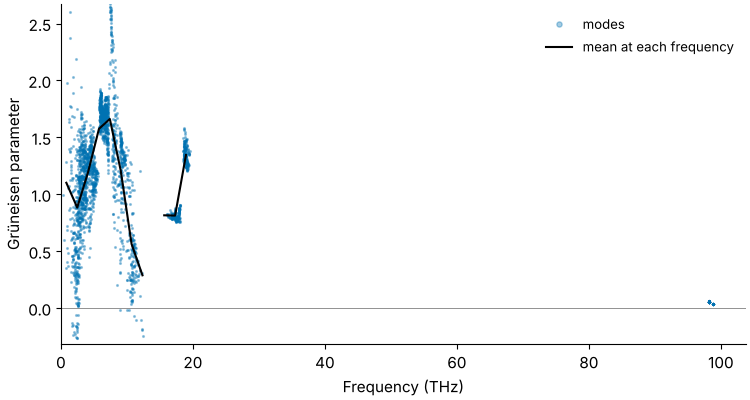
The volume Grüneisen parameters of 2,500 modes of S7 picked at random from the mesh, of which 4 lie outside the plot. A positive one softens as the crystal swells. Modes with a negative one hold 1.1% of the heat capacity at 300 K.

#### Expansion to first order

Warming at a fixed cell builds up a thermal pressure, positive in compression, whose slope with temperature is Σ c·γᵢ/V over the modes, where c is a mode's heat capacity. Letting the cell yield turns that into α = S·Σ c·γ/V. At 300 K, Cv = 2.4223 k per atom and V = 19.143 Å³ per atom, so Cv/V = 1.7470 MPa/K.

| Direction | γ, weighted by heat capacity | Thermal pressure's slope (MPa/K) | α (10⁻⁶/K) |
| --- | --- | --- | --- |
| xx | 0.865 | 1.511 | 8.51 |
| yy | 1.393 | 2.434 | 13.75 |
| zz | 1.379 | 2.410 | 15.56 |
| yz | 0.000 | 0.000 | 0.00 |
| xz | 0.028 | 0.049 | 5.42 |
| xy | 0.000 | 0.000 | 0.00 |

The first three add up to a volume coefficient of 37.8×10⁻⁶/K, and the shears are engineering strains. The tensor's principal values are 7.6, 13.7, 16.5×10⁻⁶/K. Zero-point motion alone swells the static cell by 0.83% in volume. The heat capacity at constant pressure adds T·V·α·C·α, which is 0.0350 k per atom at 300 K.

| T (K) | γ = αBV/Cv | α along a (10⁻⁶/K) | along b | along c | α volume | Volume over the static one (%) | Cp (J/(K mol of atoms)) |
| --- | --- | --- | --- | --- | --- | --- | --- |
| 30 | 0.916 | 0.82 | 1.21 | 0.64 | 2.67 | 0.833 | 1.809 |
| 40 | 0.967 | 1.45 | 2.30 | 1.49 | 5.26 | 0.837 | 3.368 |
| 50 | 1.019 | 2.20 | 3.45 | 2.52 | 8.19 | 0.844 | 4.983 |
| 75 | 1.106 | 4.00 | 6.23 | 5.18 | 15.44 | 0.874 | 8.662 |
| 100 | 1.144 | 5.26 | 8.50 | 7.47 | 21.27 | 0.920 | 11.552 |
| 125 | 1.158 | 6.07 | 10.15 | 9.30 | 25.58 | 0.979 | 13.740 |
| 150 | 1.163 | 6.65 | 11.30 | 10.77 | 28.79 | 1.047 | 15.420 |
| 200 | 1.165 | 7.47 | 12.66 | 12.92 | 33.17 | 1.203 | 17.795 |
| 250 | 1.164 | 8.07 | 13.36 | 14.38 | 35.96 | 1.376 | 19.357 |
| 300 | 1.164 | 8.51 | 13.75 | 15.38 | 37.82 | 1.561 | 20.431 |
| 350 | 1.163 | 8.83 | 13.99 | 16.08 | 39.10 | 1.753 | 21.199 |
| 400 | 1.163 | 9.08 | 14.14 | 16.58 | 40.02 | 1.951 | 21.768 |
| 450 | 1.162 | 9.26 | 14.25 | 16.95 | 40.69 | 2.153 | 22.206 |
| 500 | 1.162 | 9.41 | 14.32 | 17.23 | 41.20 | 2.358 | 22.556 |
| 600 | 1.160 | 9.61 | 14.42 | 17.61 | 41.90 | 2.774 | 23.097 |
| 700 | 1.158 | 9.75 | 14.47 | 17.85 | 42.34 | 3.195 | 23.519 |
| 800 | 1.154 | 9.86 | 14.51 | 18.00 | 42.64 | 3.620 | 23.882 |
| 900 | 1.150 | 9.94 | 14.53 | 18.11 | 42.86 | 4.047 | 24.210 |
| 1000 | 1.146 | 10.01 | 14.54 | 18.18 | 43.02 | 4.477 | 24.515 |

Under 30 K the mesh is too coarse for the few modes that count.

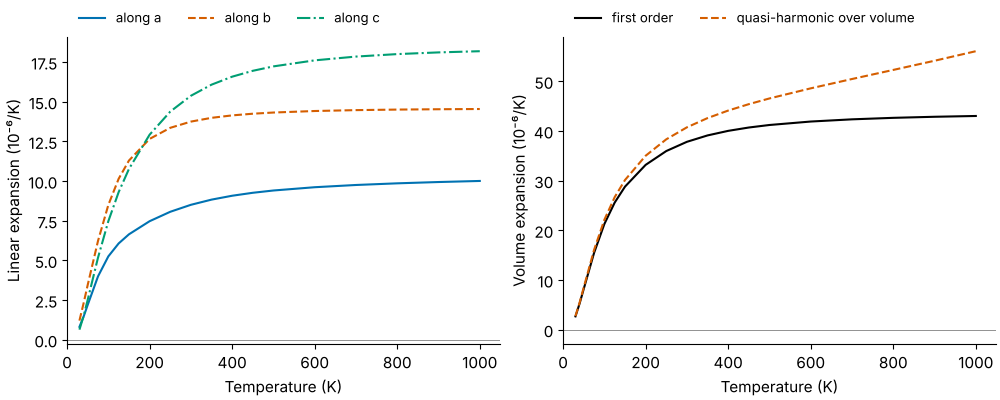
The coefficients of thermal expansion of S7, along the conventional cell's axes to first order (left) and of its volume (right). The quasi-harmonic curve ends where its least free energy leaves the volumes in the fit, or at 1,000 K.

#### The quasi-harmonic approximation over volume

At each of these volumes the cell's shape and the atoms were relaxed in the static potential, and the phonons were calculated again. Energies are in meV per atom, the static one being measured from the static minimum.

| Change (%) | Volume (Å³/atom) | Static energy | Static pressure (GPa) | Lowest mode (THz) | Mean (THz) | Phonons' free energy at 0 K | 300 K | 600 K | 900 K | In the fit |
| --- | --- | --- | --- | --- | --- | --- | --- | --- | --- | --- |
| −3.5 | 18.473 | 4.20 | 2.078 | 0.35 | 13.841 | 85.86 | 47.79 | −55.17 | −194.06 | yes |
| −2.0 | 18.760 | 1.33 | 1.137 | 0.35 | 13.702 | 85.00 | 46.27 | −57.83 | −197.93 | yes |
| −1.0 | 18.952 | 0.33 | 0.553 | 0.34 | 13.612 | 84.44 | 45.25 | −59.64 | −200.56 | yes |
| 0.0 | 19.143 | 0.00 | 0.000 | 0.34 | 13.526 | 83.91 | 44.27 | −61.38 | −203.11 | yes |
| 1.0 | 19.335 | 0.32 | −0.524 | 0.33 | 13.440 | 83.38 | 43.25 | −63.20 | −205.77 | yes |
| 2.0 | 19.526 | 1.24 | −1.016 | 0.32 | 13.354 | 82.84 | 42.18 | −65.11 | −208.56 | yes |
| 3.5 | 19.813 | 3.68 | −1.702 | 0.32 | 13.245 | 82.17 | 40.95 | −67.30 | −211.74 | yes |
| 5.0 | 20.100 | 7.32 | −2.346 | 0.31 | 13.124 | 81.41 | 39.38 | −70.15 | −215.93 | yes |
| 7.0 | 20.483 | 13.85 | −3.108 | 0.30 | 12.974 | 80.48 | 37.33 | −73.91 | −221.45 | yes |
| 9.5 | 20.962 | 24.41 | −3.940 | 0.28 | 12.809 | 79.46 | 35.00 | −78.20 | −227.77 | yes |

The static energy is fitted by a third-order Birch–Murnaghan curve, which gives the calculated pressures within 0.01 GPa, and the phonons' free energy by a parabola, which misses it at 300 K by at most 0.142 meV per atom. Their sum F is least at the equilibrium volume. There B = V·∂²F/∂V², α = (∂s/∂V)/B with s the entropy, and Cp = Cv + T·V·B·α².

| T (K) | Volume (Å³/atom) | B (GPa) | α volume (10⁻⁶/K) | The same to first order | Cp (J/(K mol of atoms)) |
| --- | --- | --- | --- | --- | --- |
| 0 | 19.3026 | 52.8 | 0.0 | 0.0 | 0.000 |
| 50 | 19.3051 | 52.8 | 8.5 | 8.2 | 5.062 |
| 75 | 19.3113 | 52.6 | 16.0 | 15.4 | 8.771 |
| 100 | 19.3200 | 52.4 | 22.1 | 21.3 | 11.666 |
| 125 | 19.3325 | 52.1 | 26.7 | 25.6 | 13.851 |
| 150 | 19.3462 | 51.9 | 30.1 | 28.8 | 15.527 |
| 200 | 19.3779 | 51.3 | 35.0 | 33.2 | 17.895 |
| 250 | 19.4134 | 50.8 | 38.3 | 36.0 | 19.451 |
| 300 | 19.4519 | 50.2 | 40.7 | 37.8 | 20.521 |
| 350 | 19.4924 | 49.6 | 42.6 | 39.1 | 21.287 |
| 400 | 19.5347 | 49.0 | 44.1 | 40.0 | 21.858 |
| 450 | 19.5782 | 48.4 | 45.4 | 40.7 | 22.300 |
| 500 | 19.6237 | 47.8 | 46.5 | 41.2 | 22.658 |
| 600 | 19.7170 | 46.6 | 48.6 | 41.9 | 23.223 |
| 700 | 19.8153 | 45.4 | 50.5 | 42.3 | 23.685 |
| 800 | 19.9173 | 44.2 | 52.3 | 42.6 | 24.101 |
| 900 | 20.0231 | 42.9 | 54.1 | 42.9 | 24.499 |
| 1000 | 20.1338 | 41.7 | 56.1 | 43.0 | 24.890 |

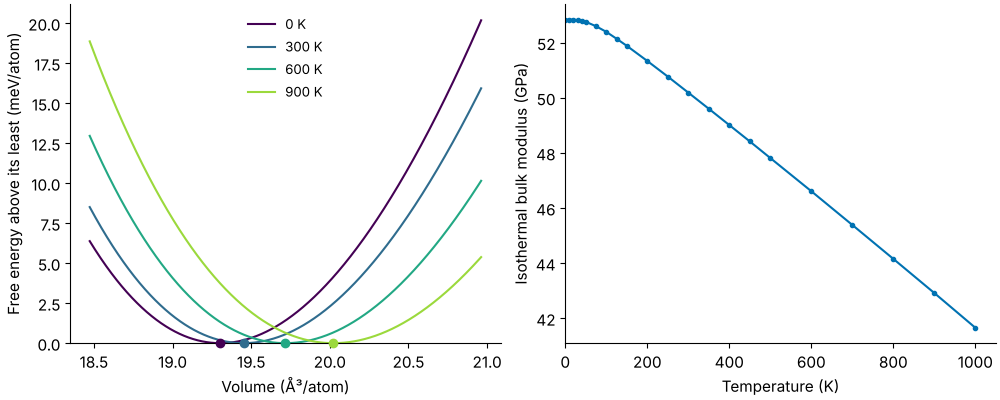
The fitted quasi-harmonic free energy of S7 against volume, each curve measured from its own lowest value, with a dot on each minimum that lies inside the range (left). The bulk modulus is the curvature at the minimum (right).

#### Error bars

The first-order calculation was repeated with a supercell of 240 atoms, a mesh of 12×8×2 and strains of ±1.0%. Its lowest mode is 0.29 THz. At 300 K the two runs give the following.

| Run | α along a (10⁻⁶/K) | along b | along c | α volume | γ = αBV/Cv | Static B (GPa) | Cp (J/(K mol of atoms)) | Entropy (J/(K mol of atoms)) |
| --- | --- | --- | --- | --- | --- | --- | --- | --- |
| Main | 8.51 | 13.75 | 15.38 | 37.82 | 1.16 | 53.76 | 20.43 | 25.82 |
| Repeated | 9.44 | 13.78 | 15.04 | 38.44 | 1.18 | 53.71 | 20.44 | 25.85 |

The fit over volume was repeated without an outer volume.

| Fit | B (GPa) | α volume (10⁻⁶/K) |
| --- | --- | --- |
| All volumes | 50.18 | 40.73 |
| Without the smallest | 50.15 | 40.60 |
| Without the largest | 50.10 | 40.83 |

| Value | Source | Arithmetic | Change |
| --- | --- | --- | --- |
| Volume expansion, first order (10⁻⁶/K) | supercell, mesh and strain | 38.44 − 37.82 | 0.62 |
| Volume expansion, first order (10⁻⁶/K) | the two theories | 40.73 − 37.82 | 2.91 |
| Volume expansion, quasi-harmonic over volume (10⁻⁶/K) | the two theories | 37.82 − 40.73 | −2.91 |
| Volume expansion, quasi-harmonic over volume (10⁻⁶/K) | the fit's range | 40.60 − 40.73 | −0.13 |
| Grüneisen parameter, αBV/Cv | supercell, mesh and strain | 1.18 − 1.16 | 0.02 |
| Grüneisen parameter, αBV/Cv | the two theories | 2.91 × 0.0308, which is BV/Cv in 10⁶ K | 0.09 |
| Cp (J/(K mol of atoms)) | supercell, mesh and strain | 20.44 − 20.43 | 0.01 |
| Cp (J/(K mol of atoms)) | the expansion's bar | 2 × 2.98/37.82 × 0.29, which is Cp − Cv | 0.05 |
| Vibrational entropy (J/(K mol of atoms)) | supercell, mesh and strain | 25.85 − 25.82 | 0.03 |
| Static bulk modulus (GPa) | supercell, mesh and strain | 53.71 − 53.76 | −0.05 |
| Bulk modulus, quasi-harmonic over volume (GPa) | the fit's range | 50.10 − 50.18 | −0.08 |

A value's bar is the root of the sum of the squares of its changes, and at least one in the last place that is printed.

### The polymorph's values

| At 300 K | Value | Error bar | The bar covers |
| --- | --- | --- | --- |
| Volume expansion, first order (10⁻⁶/K) | 37.8 | ±3.0 | supercell, mesh and strain; the two theories |
| Volume expansion, quasi-harmonic over volume (10⁻⁶/K) | 40.7 | ±2.9 | the two theories; the fit's range |
| Grüneisen parameter, αBV/Cv | 1.16 | ±0.09 | supercell, mesh and strain; the two theories |
| Cp (J/(K mol of atoms)) | 20.43 | ±0.05 | supercell, mesh and strain; the expansion's bar |
| Vibrational entropy (J/(K mol of atoms)) | 25.82 | ±0.03 | supercell, mesh and strain |
| Static bulk modulus (GPa) | 53.8 | ±0.1 | supercell, mesh and strain |
| Bulk modulus, quasi-harmonic over volume (GPa) | 50.2 | ±0.1 | the fit's range |
| Cp (J/(g K)) | 0.460 | ±0.001 | supercell, mesh and strain; the expansion's bar |
| Debye temperature of the hot limit, from the mean square frequency (K) | 1664 | not calculated | nothing |

The linear expansion of S7 at 300 K, to first order and in 10⁻⁶/K, is:

| Run | Along a | Along b | Along c | Least principal value | Middle | Greatest |
| --- | --- | --- | --- | --- | --- | --- |
| Main | 8.5 | 13.7 | 15.4 | 7.6 | 13.7 | 16.5 |
| Repeated with other settings | 9.4 | 13.8 | 15.0 | 8.4 | 13.8 | 16.3 |

As a test, six supercells were drawn from the harmonic phonons' own distribution of displacements, with zero-point motion. This is the rms force that the harmonic constants miss in them, as a share of the whole, at the first of 100, 300 and 600 K where it passes 40%. A large share need not shift an element's mean frequency much.

| T (K) | All atoms of S7 | H | N | S | Sr |
| --- | --- | --- | --- | --- | --- |
| 100 | 53% | 54% | 54% | 13% | 24% |

No bar covers anharmonicity beyond the quasi-harmonic level or the functional's error. In S7 53% of the rms force at 100 K isn't harmonic, so its values at that temperature and above are rough. No separate long-range electric term is added to the phonons, so the splitting of longitudinal from transverse optical modes is missing at Γ and rough near it. Values above room temperature assume that the phase survives.

## Powder patterns and thermal motion of polymorph S7

DFT here is VASP in r²SCAN+rVV10.

The phonons here are calculated in the learned interatomic potential that was used for the structure search.

A powder pattern is how a laboratory would recognise the phase. The lines' places follow from the cell by Bragg's law, λ = 2d sin θ, and their strengths from the structure factor F = Σ f·exp(−2π² g·U·g)·exp(2πi g·r), summed over the atoms. Here g is the reciprocal vector of length 1/d, r an atom's place, U its tensor of mean square displacements, and f its scattering strength. For X-rays f starts at the atomic number and falls with sin θ/λ, and for neutrons it's a fixed length, which doesn't grow with the atomic number. Both come from standard tables for neutral, natural atoms. The wavelength is set to λ = 1.5406 Å (copper Kα₁) throughout.

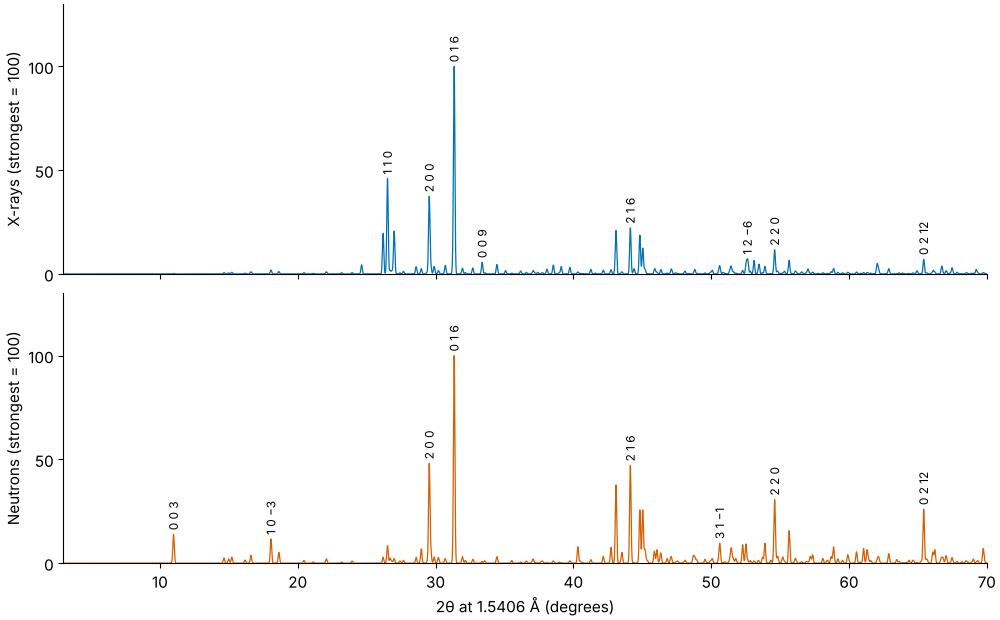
The calculated powder pattern of S7, for X-rays (top) and neutrons (bottom). Lines are given a full width of 0.12°, and some strong peaks are labelled, in the conventional cell of S7, by the reflection that adds the most at their top.

### Polymorph S7

DFT's static cell, in Pm, has a = 6.018, b = 4.023 and c = 23.995 Å, with α = 90.0°, β = 92.1° and γ = 90.0°. The thermal strain comes from the learned potential's phonons in twelve strained cells. To first order it is the elastic compliance times Σ E·γ/V, where E is a mode's energy with its zero-point part, γ its Grüneisen tensor and V the volume. At 300 K that gives 0.46%, 0.45% and 0.64% along a, b and c. The cell then has a = 6.046, b = 4.041 and c = 24.149 Å, with α = 90.0°, β = 91.8° and γ = 90.0°, which is 1.6% larger in volume. The fractional coordinates are left as DFT's.

#### Thermal motion

An atom of mass m has U = Σ E·e·e*/(m·ω²), averaged over the mesh's wave vectors and summed over the branches, where E is a mode's energy with its zero-point part and e the atom's part of its eigenvector. These come from the learned potential's harmonic phonons, on a mesh of 18×12×2. A finite mesh misses a little of the longest waves' motion. At 300 K the distinct sites have the following, in Å², with B = 8π²U for the mean.

| Element and Wyckoff letter | x | y | z | Least U | Middle | Greatest | Mean U | B |
| --- | --- | --- | --- | --- | --- | --- | --- | --- |
| H a | 0.6443 | 0.0000 | 0.7734 | 0.0142 | 0.0410 | 0.0449 | 0.0333 | 2.63 |
| H b | 0.1623 | 0.5000 | 0.8966 | 0.0143 | 0.0408 | 0.0449 | 0.0333 | 2.63 |
| H a | 0.4137 | 0.0000 | 0.4388 | 0.0153 | 0.0430 | 0.0483 | 0.0355 | 2.80 |
| H b | 0.1113 | 0.5000 | 0.5636 | 0.0153 | 0.0430 | 0.0483 | 0.0355 | 2.80 |
| H a | 0.6913 | 0.0000 | 0.1061 | 0.0142 | 0.0409 | 0.0449 | 0.0333 | 2.63 |
| H b | 0.2087 | 0.5000 | 0.2292 | 0.0144 | 0.0408 | 0.0450 | 0.0334 | 2.63 |
| N a | 0.4895 | 0.0000 | 0.7909 | 0.0096 | 0.0097 | 0.0114 | 0.0102 | 0.81 |
| N b | 0.0022 | 0.5000 | 0.8792 | 0.0097 | 0.0097 | 0.0113 | 0.0102 | 0.81 |
| N a | 0.5731 | 0.0000 | 0.4563 | 0.0097 | 0.0098 | 0.0132 | 0.0109 | 0.86 |
| N b | 0.9511 | 0.5000 | 0.5465 | 0.0097 | 0.0098 | 0.0131 | 0.0109 | 0.86 |
| N a | 0.5362 | 0.0000 | 0.1235 | 0.0096 | 0.0097 | 0.0115 | 0.0103 | 0.81 |
| N b | 0.0486 | 0.5000 | 0.2118 | 0.0097 | 0.0097 | 0.0113 | 0.0103 | 0.81 |
| S b | 0.9712 | 0.5000 | 0.7175 | 0.0079 | 0.0086 | 0.0095 | 0.0087 | 0.69 |
| S a | 0.5054 | 0.0000 | 0.9526 | 0.0077 | 0.0086 | 0.0096 | 0.0086 | 0.68 |
| S b | 0.0674 | 0.5000 | 0.3826 | 0.0075 | 0.0086 | 0.0102 | 0.0087 | 0.69 |
| S a | 0.4570 | 0.0000 | 0.6201 | 0.0075 | 0.0085 | 0.0101 | 0.0087 | 0.69 |
| S b | 0.0190 | 0.5000 | 0.0501 | 0.0078 | 0.0086 | 0.0095 | 0.0086 | 0.68 |
| S a | 0.5521 | 0.0000 | 0.2853 | 0.0077 | 0.0087 | 0.0098 | 0.0087 | 0.69 |
| Sr a | 0.0091 | 0.0000 | 0.9577 | 0.0074 | 0.0086 | 0.0089 | 0.0083 | 0.66 |
| Sr b | 0.4737 | 0.5000 | 0.7124 | 0.0073 | 0.0089 | 0.0089 | 0.0084 | 0.66 |
| Sr a | 0.0891 | 0.0000 | 0.8060 | 0.0072 | 0.0074 | 0.0102 | 0.0082 | 0.65 |
| Sr b | 0.5976 | 0.5000 | 0.8641 | 0.0073 | 0.0073 | 0.0100 | 0.0082 | 0.65 |
| Sr a | 0.9616 | 0.0000 | 0.6249 | 0.0076 | 0.0091 | 0.0091 | 0.0086 | 0.68 |
| Sr b | 0.5632 | 0.5000 | 0.3779 | 0.0077 | 0.0090 | 0.0091 | 0.0086 | 0.68 |
| Sr a | 0.9786 | 0.0000 | 0.4710 | 0.0074 | 0.0075 | 0.0119 | 0.0089 | 0.71 |
| Sr b | 0.5462 | 0.5000 | 0.5317 | 0.0074 | 0.0075 | 0.0118 | 0.0089 | 0.70 |
| Sr a | 0.0554 | 0.0000 | 0.2902 | 0.0076 | 0.0086 | 0.0090 | 0.0084 | 0.66 |
| Sr b | 0.5213 | 0.5000 | 0.0450 | 0.0073 | 0.0088 | 0.0089 | 0.0083 | 0.66 |
| Sr a | 0.1359 | 0.0000 | 0.1386 | 0.0071 | 0.0074 | 0.0102 | 0.0082 | 0.65 |
| Sr b | 0.6440 | 0.5000 | 0.1968 | 0.0074 | 0.0074 | 0.0101 | 0.0083 | 0.66 |

| T (K) | Mean U of H | Mean U of N | Mean U of S | Mean U of Sr |
| --- | --- | --- | --- | --- |
| 0 | 0.0234 | 0.0044 | 0.0028 | 0.0018 |
| 100 | 0.0250 | 0.0054 | 0.0039 | 0.0032 |
| 200 | 0.0288 | 0.0077 | 0.0061 | 0.0058 |
| 300 | 0.0341 | 0.0105 | 0.0087 | 0.0085 |
| 400 | 0.0404 | 0.0134 | 0.0113 | 0.0112 |
| 600 | 0.0546 | 0.0196 | 0.0168 | 0.0167 |
| 900 | 0.0775 | 0.0290 | 0.0250 | 0.0250 |

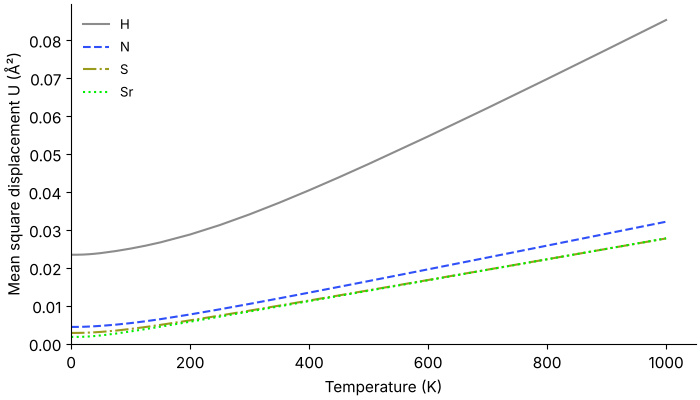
The harmonic mean square displacement along one direction in S7, averaged over directions and over each element's atoms. What remains at 0 K is zero-point motion.

#### The strongest X-ray line, worked through

For 0 1 6, d = 2.8508 Å, so 2θ = 31.35° and sin θ/λ = 0.1754 per Å. Each element's sum is over its atoms in the calculated cell of 30, and holds their phases and thermal factors.

| Element | f (electrons) | Sum, real part | Imaginary part |
| --- | --- | --- | --- |
| H | 0.64 | 0.187 | −3.911 |
| N | 4.96 | 0.302 | −5.817 |
| S | 11.80 | 0.291 | −5.663 |
| Sr | 31.05 | 0.571 | −11.127 |

Adding f times each sum gives |F| = 444.4 electrons. The line's strength is |F|² times the number of equivalent reflections, 4, times the Lorentz and polarisation factor (1 + cos²2θ)/(sin²θ·cos θ) = 24.6. Neutrons have the same form without the factor 1 + cos²2θ.

#### Lines

From 2θ = 3.1° to 70°, 145 distinct reflections reach 1% of the strongest for X-rays or for neutrons. Reflections that overlap are listed apart.

| h k l | d (Å) | 2θ (°) | Equivalents | X-ray F (electrons) | X-ray strength (strongest = 100) | Neutron F (fm) | Neutron strength (strongest = 100) |
| --- | --- | --- | --- | --- | --- | --- | --- |
| 0 0 3 | 8.0454 | 10.99 | 2 | 10.5 | 0.2 | 25.5 | 13.9 |
| 1 0 0 | 6.0425 | 14.65 | 2 | 23.4 | 0.7 | 14.4 | 2.5 |
| 1 0 −1 | 5.9065 | 14.99 | 2 | 21.0 | 0.5 | 13.2 | 2.0 |
| 1 0 1 | 5.8178 | 15.22 | 2 | 26.6 | 0.8 | 16.1 | 2.9 |
| 1 0 −2 | 5.4739 | 16.18 | 2 | 18.3 | 0.3 | 12.2 | 1.5 |
| 1 0 2 | 5.3349 | 16.60 | 2 | 33.3 | 1.1 | 20.1 | 3.8 |
| 1 0 −3 | 4.9079 | 18.06 | 2 | 48.4 | 1.9 | 38.1 | 11.7 |
| 1 0 3 | 4.7588 | 18.63 | 2 | 39.7 | 1.2 | 26.2 | 5.2 |
| 1 0 −4 | 4.3400 | 20.45 | 2 | 32.1 | 0.6 | 14.6 | 1.3 |
| 0 0 6 | 4.0227 | 22.08 | 2 | 44.3 | 1.0 | 19.6 | 2.1 |
| 1 0 5 | 3.7138 | 23.94 | 2 | 38.5 | 0.7 | 15.1 | 1.1 |
| 0 1 3 | 3.6109 | 24.63 | 4 | 72.2 | 4.4 | 0.1 | 0.0 |
| 1 0 −6 | 3.3993 | 26.19 | 2 | 229.9 | 19.6 | 27.1 | 2.9 |
| 1 1 0 | 3.3589 | 26.52 | 4 | 252.5 | 46.2 | 33.3 | 8.4 |
| 1 1 −1 | 3.3350 | 26.71 | 4 | 48.9 | 1.7 | 17.9 | 2.4 |
| 1 1 1 | 3.3188 | 26.84 | 4 | 44.3 | 1.4 | 10.6 | 0.8 |
| 1 0 6 | 3.3000 | 27.00 | 2 | 244.5 | 20.8 | 24.5 | 2.2 |
| 1 1 −2 | 3.2509 | 27.41 | 4 | 28.3 | 0.5 | 12.2 | 1.1 |
| 1 1 2 | 3.2211 | 27.67 | 4 | 43.9 | 1.3 | 13.8 | 1.3 |
| 1 1 −3 | 3.1195 | 28.59 | 4 | 74.9 | 3.5 | 20.4 | 2.7 |
| 1 1 3 | 3.0801 | 28.97 | 4 | 65.2 | 2.6 | 32.6 | 6.9 |
| 2 0 0 | 3.0213 | 29.54 | 2 | 360.4 | 37.4 | 124.0 | 47.7 |
| 2 0 −1 | 3.0098 | 29.66 | 2 | 112.3 | 3.6 | 41.9 | 5.4 |
| 2 0 1 | 2.9861 | 29.90 | 2 | 114.0 | 3.6 | 31.4 | 3.0 |
| 1 1 −4 | 2.9573 | 30.20 | 4 | 41.1 | 0.9 | 19.3 | 2.2 |
| 2 0 2 | 2.9089 | 30.71 | 2 | 122.7 | 4.0 | 22.7 | 1.5 |
| 2 0 −3 | 2.8588 | 31.26 | 2 | 115.5 | 3.4 | 18.4 | 0.9 |
| 0 1 6 | 2.8508 | 31.35 | 4 | 444.4 | 100.0 | 134.2 | 100.0 |
| 2 0 3 | 2.7990 | 31.95 | 2 | 108.2 | 2.8 | 34.2 | 3.1 |
| 1 1 −5 | 2.7805 | 32.17 | 4 | 34.9 | 0.6 | 15.8 | 1.3 |
| 2 0 −4 | 2.7370 | 32.69 | 2 | 100.6 | 2.3 | 16.3 | 0.7 |
| 0 0 9 | 2.6818 | 33.38 | 2 | 160.1 | 5.7 | 18.3 | 0.8 |
| 1 1 −6 | 2.6012 | 34.45 | 4 | 98.7 | 4.0 | 25.6 | 3.1 |
| 1 1 6 | 2.5559 | 35.08 | 4 | 63.4 | 1.6 | 1.5 | 0.0 |
| 2 0 5 | 2.5248 | 35.53 | 2 | 44.8 | 0.4 | 24.2 | 1.3 |
| 1 0 −9 | 2.4810 | 36.18 | 2 | 87.8 | 1.4 | 16.2 | 0.6 |
| 2 0 −6 | 2.4539 | 36.59 | 2 | 65.5 | 0.8 | 22.2 | 1.0 |
| 1 0 9 | 2.4226 | 37.08 | 2 | 84.5 | 1.3 | 30.1 | 1.8 |
| 2 1 2 | 2.3608 | 38.09 | 4 | 82.9 | 2.3 | 8.5 | 0.3 |
| 2 1 −3 | 2.3338 | 38.55 | 4 | 115.5 | 4.3 | 17.1 | 1.1 |
| 2 1 3 | 2.3009 | 39.12 | 4 | 107.2 | 3.6 | 6.7 | 0.2 |
| 2 1 −4 | 2.2661 | 39.75 | 4 | 95.1 | 2.7 | 9.5 | 0.3 |
| 0 1 9 | 2.2345 | 40.33 | 4 | 53.8 | 0.8 | 47.4 | 7.9 |
| 2 1 −5 | 2.1858 | 41.27 | 4 | 88.8 | 2.2 | 22.3 | 1.7 |
| 2 1 5 | 2.1412 | 42.17 | 4 | 83.2 | 1.8 | 31.6 | 3.2 |
| 1 1 −9 | 2.1142 | 42.73 | 4 | 90.0 | 2.1 | 49.2 | 7.6 |
| 2 1 −6 | 2.0974 | 43.09 | 4 | 288.8 | 21.0 | 110.0 | 37.6 |
| 1 1 9 | 2.0778 | 43.52 | 4 | 65.1 | 1.0 | 41.2 | 5.2 |
| 2 1 6 | 2.0503 | 44.13 | 4 | 306.1 | 22.3 | 125.6 | 47.1 |
| 2 0 −9 | 2.0384 | 44.41 | 2 | 146.4 | 2.5 | 9.1 | 0.1 |
| 0 2 0 | 2.0203 | 44.82 | 2 | 404.4 | 18.8 | 133.0 | 25.7 |
| 0 0 12 | 2.0114 | 45.04 | 2 | 328.5 | 12.3 | 130.2 | 24.4 |
| 2 1 −7 | 2.0050 | 45.19 | 4 | 99.1 | 2.2 | 45.5 | 5.9 |
| 3 0 1 | 2.0019 | 45.26 | 2 | 54.2 | 0.3 | 32.6 | 1.5 |
| 3 0 −2 | 1.9971 | 45.37 | 2 | 33.7 | 0.1 | 28.2 | 1.1 |
| 3 0 2 | 1.9764 | 45.88 | 2 | 104.1 | 1.2 | 62.2 | 5.4 |
| 2 0 9 | 1.9744 | 45.93 | 2 | 123.7 | 1.7 | 5.3 | 0.0 |
| 3 0 −3 | 1.9688 | 46.06 | 2 | 90.2 | 0.9 | 68.4 | 6.5 |
| 0 2 3 | 1.9595 | 46.30 | 4 | 8.9 | 0.0 | 25.9 | 1.8 |
| 2 1 7 | 1.9571 | 46.36 | 4 | 99.6 | 2.1 | 37.7 | 3.9 |
| 3 0 3 | 1.9393 | 46.81 | 2 | 62.6 | 0.4 | 40.5 | 2.2 |
| 3 0 −4 | 1.9292 | 47.07 | 2 | 87.6 | 0.8 | 38.5 | 2.0 |
| 1 0 −12 | 1.9270 | 47.12 | 2 | 138.4 | 2.0 | 36.7 | 1.8 |
| 1 0 12 | 1.8903 | 48.10 | 2 | 112.5 | 1.2 | 20.7 | 0.6 |
| 1 2 −3 | 1.8682 | 48.70 | 4 | 37.3 | 0.3 | 37.0 | 3.4 |
| 2 1 8 | 1.8643 | 48.81 | 4 | 107.2 | 2.2 | 33.4 | 2.8 |
| 1 2 3 | 1.8597 | 48.94 | 4 | 31.6 | 0.2 | 25.3 | 1.6 |
| 3 0 5 | 1.8380 | 49.56 | 2 | 74.1 | 0.5 | 39.0 | 1.9 |
| 3 0 −6 | 1.8246 | 49.94 | 2 | 94.8 | 0.8 | 30.8 | 1.1 |
| 2 1 −9 | 1.8199 | 50.08 | 4 | 98.0 | 1.7 | 28.8 | 2.0 |
| 3 1 0 | 1.8026 | 50.60 | 4 | 111.1 | 2.2 | 37.7 | 3.4 |
| 3 1 −1 | 1.8015 | 50.63 | 4 | 85.3 | 1.3 | 48.0 | 5.4 |
| 0 1 12 | 1.8006 | 50.66 | 4 | 64.5 | 0.7 | 23.6 | 1.3 |
| 3 0 6 | 1.7783 | 51.34 | 2 | 115.1 | 1.1 | 34.6 | 1.4 |
| 3 1 2 | 1.7754 | 51.43 | 4 | 120.7 | 2.5 | 36.5 | 3.1 |
| 2 1 9 | 1.7740 | 51.47 | 4 | 92.0 | 1.4 | 44.2 | 4.5 |
| 3 1 −3 | 1.7699 | 51.60 | 4 | 84.8 | 1.2 | 31.7 | 2.3 |
| 3 0 −7 | 1.7640 | 51.78 | 2 | 76.0 | 0.5 | 44.7 | 2.3 |
| 3 1 3 | 1.7483 | 52.28 | 4 | 96.0 | 1.5 | 61.2 | 8.4 |
| 3 1 −4 | 1.7410 | 52.52 | 4 | 128.0 | 2.6 | 64.0 | 9.1 |
| 1 1 −12 | 1.7394 | 52.57 | 4 | 153.6 | 3.8 | 9.5 | 0.2 |
| 1 2 −6 | 1.7367 | 52.66 | 4 | 192.9 | 5.9 | 24.0 | 1.3 |
| 2 1 −10 | 1.7312 | 52.84 | 4 | 87.4 | 1.2 | 24.0 | 1.3 |
| 1 2 6 | 1.7231 | 53.11 | 4 | 204.2 | 6.5 | 22.1 | 1.1 |
| 3 1 4 | 1.7138 | 53.42 | 4 | 10.7 | 0.0 | 23.6 | 1.2 |
| 1 1 12 | 1.7122 | 53.47 | 4 | 174.1 | 4.7 | 10.8 | 0.3 |
| 3 1 −5 | 1.7049 | 53.72 | 4 | 62.3 | 0.6 | 36.5 | 2.8 |
| 2 0 −12 | 1.6996 | 53.90 | 2 | 218.6 | 3.6 | 93.7 | 9.4 |
| 2 1 10 | 1.6873 | 54.33 | 4 | 30.4 | 0.1 | 25.3 | 1.3 |
| 2 2 0 | 1.6794 | 54.60 | 4 | 276.4 | 11.2 | 118.4 | 29.2 |
| 2 2 −1 | 1.6775 | 54.67 | 4 | 86.7 | 1.1 | 39.1 | 3.2 |
| 2 2 1 | 1.6733 | 54.82 | 4 | 88.2 | 1.1 | 30.3 | 1.9 |
| 3 1 5 | 1.6730 | 54.83 | 4 | 37.9 | 0.2 | 25.3 | 1.3 |
| 3 1 −6 | 1.6630 | 55.19 | 4 | 54.0 | 0.4 | 37.5 | 2.9 |
| 2 2 2 | 1.6594 | 55.32 | 4 | 96.5 | 1.3 | 22.4 | 1.0 |
| 3 0 8 | 1.6509 | 55.63 | 2 | 134.8 | 1.3 | 31.6 | 1.0 |
| 2 0 12 | 1.6500 | 55.66 | 2 | 248.8 | 4.4 | 118.1 | 14.1 |
| 2 2 −3 | 1.6499 | 55.66 | 4 | 91.4 | 1.2 | 18.9 | 0.7 |
| 2 2 3 | 1.6382 | 56.10 | 4 | 86.7 | 1.0 | 32.1 | 2.1 |
| 0 2 9 | 1.6137 | 57.03 | 4 | 129.4 | 2.2 | 14.7 | 0.4 |
| 0 0 15 | 1.6091 | 57.20 | 2 | 55.9 | 0.2 | 53.8 | 2.8 |
| 2 1 11 | 1.6050 | 57.36 | 4 | 59.3 | 0.5 | 33.0 | 2.1 |
| 2 0 −13 | 1.6050 | 57.36 | 2 | 83.3 | 0.5 | 44.2 | 1.9 |
| 3 0 9 | 1.5863 | 58.10 | 2 | 96.5 | 0.6 | 49.0 | 2.3 |
| 3 0 −10 | 1.5715 | 58.70 | 2 | 134.4 | 1.1 | 57.8 | 3.1 |
| 1 0 −15 | 1.5675 | 58.87 | 2 | 134.8 | 1.1 | 68.9 | 4.4 |
| 3 1 −8 | 1.5674 | 58.87 | 4 | 48.2 | 0.3 | 27.7 | 1.4 |
| 2 1 −12 | 1.5667 | 58.90 | 4 | 77.0 | 0.7 | 32.0 | 1.9 |
| 2 0 13 | 1.5596 | 59.19 | 2 | 82.7 | 0.4 | 38.4 | 1.4 |
| 1 2 9 | 1.5516 | 59.53 | 4 | 69.8 | 0.6 | 27.5 | 1.4 |
| 1 0 15 | 1.5426 | 59.91 | 2 | 115.3 | 0.8 | 66.4 | 4.0 |
| 3 1 8 | 1.5282 | 60.54 | 4 | 59.1 | 0.4 | 47.9 | 4.1 |
| 2 1 12 | 1.5276 | 60.57 | 4 | 68.7 | 0.5 | 29.6 | 1.6 |
| 3 1 −9 | 1.5164 | 61.06 | 4 | 75.8 | 0.7 | 63.4 | 7.1 |
| 4 0 −1 | 1.5107 | 61.31 | 2 | 60.5 | 0.2 | 54.3 | 2.6 |
| 4 0 0 | 1.5106 | 61.32 | 2 | 91.9 | 0.5 | 66.3 | 3.8 |
| 3 0 −11 | 1.5081 | 61.43 | 2 | 61.3 | 0.2 | 34.8 | 1.1 |
| 4 0 1 | 1.5047 | 61.59 | 2 | 75.5 | 0.3 | 35.4 | 1.1 |
| 0 1 15 | 1.4949 | 62.03 | 4 | 196.0 | 4.2 | 24.4 | 1.0 |
| 4 0 2 | 1.4930 | 62.12 | 2 | 177.2 | 1.7 | 46.1 | 1.8 |
| 2 1 −13 | 1.4916 | 62.18 | 4 | 75.6 | 0.6 | 27.4 | 1.3 |
| 2 0 14 | 1.4771 | 62.86 | 2 | 86.1 | 0.4 | 35.5 | 1.1 |
| 4 0 −4 | 1.4766 | 62.89 | 2 | 169.1 | 1.5 | 19.6 | 0.3 |
| 3 1 9 | 1.4766 | 62.89 | 4 | 35.2 | 0.1 | 43.3 | 3.1 |
| 3 1 −10 | 1.4646 | 63.46 | 4 | 36.6 | 0.1 | 32.4 | 1.7 |
| 3 0 −12 | 1.4467 | 64.34 | 2 | 67.5 | 0.2 | 41.8 | 1.4 |
| 1 1 15 | 1.4412 | 64.62 | 4 | 62.1 | 0.4 | 26.8 | 1.2 |
| 2 2 −9 | 1.4349 | 64.93 | 4 | 122.2 | 1.5 | 7.0 | 0.1 |
| 0 2 12 | 1.4254 | 65.42 | 4 | 267.4 | 7.0 | 124.8 | 24.7 |
| 3 2 1 | 1.4220 | 65.60 | 4 | 44.5 | 0.2 | 30.2 | 1.4 |
| 3 2 −2 | 1.4203 | 65.69 | 4 | 27.3 | 0.1 | 26.1 | 1.1 |
| 3 2 2 | 1.4128 | 66.08 | 4 | 85.9 | 0.7 | 57.7 | 5.2 |
| 2 2 9 | 1.4121 | 66.12 | 4 | 102.8 | 1.0 | 3.3 | 0.0 |
| 3 2 −3 | 1.4100 | 66.23 | 4 | 74.0 | 0.5 | 63.1 | 6.2 |
| 2 0 15 | 1.4017 | 66.67 | 2 | 76.1 | 0.3 | 44.3 | 1.5 |
| 4 1 2 | 1.4005 | 66.74 | 4 | 146.1 | 2.0 | 17.6 | 0.5 |
| 3 2 3 | 1.3991 | 66.81 | 4 | 52.1 | 0.3 | 36.9 | 2.1 |
| 3 2 −4 | 1.3953 | 67.02 | 4 | 73.1 | 0.5 | 35.5 | 1.9 |
| 1 2 −12 | 1.3944 | 67.06 | 4 | 113.8 | 1.2 | 37.2 | 2.1 |
| 4 1 −4 | 1.3869 | 67.48 | 4 | 140.5 | 1.8 | 32.2 | 1.6 |
| 3 2 5 | 1.3596 | 69.02 | 4 | 62.0 | 0.3 | 36.8 | 2.0 |
| 2 1 −15 | 1.3560 | 69.23 | 4 | 155.7 | 2.1 | 17.5 | 0.5 |
| 3 2 −6 | 1.3541 | 69.34 | 4 | 80.7 | 0.6 | 28.6 | 1.2 |
| 4 1 −6 | 1.3476 | 69.73 | 4 | 76.0 | 0.5 | 54.8 | 4.4 |
| 4 1 5 | 1.3470 | 69.76 | 4 | 52.0 | 0.2 | 46.1 | 3.1 |

### Limits

As a test, six supercells were drawn from the harmonic phonons' own distribution of displacements, with zero-point motion. This is the rms force that the harmonic constants miss in them, as a share of the whole, at the first of 100, 300 and 600 K where it passes 40%. A large share need not shift an element's mean frequency much.

| T (K) | All atoms of S7 | H | N | S | Sr |
| --- | --- | --- | --- | --- | --- |
| 100 | 53% | 54% | 54% | 13% | 24% |

Texture, absorption, anomalous scattering and diffuse scattering are left out. In S7 53% of the rms force at 100 K isn't harmonic, so its values at that temperature and above are rough. No separate long-range electric term is added to the phonons, so the splitting of longitudinal from transverse optical modes is missing at Γ and rough near it. Ordinary hydrogen gives neutrons a large incoherent background, and the deuteride's strengths would differ.
